# Simulated properties of V2CrGeF20, polymorph S168

The nominal charges in V2CrGeF20 are V +5, Cr +6, Ge +4 and F -1. A structure search gave the polymorphs and their orderings their names. “The learned potential” is the interatomic potential of that search. Our DFT code, like VASP, is a plane-wave DFT code. r²SCAN+EpsX is a hybrid whose share of exact exchange is set by the crystal's calculated ε∞. These logs supplement a report on the compound, whose other calculations supply the inputs that aren't derived here.

S168, an ordered state, as relaxed in r²SCAN+rVV10 with no U, in fractional coordinates:
P1; a 5.379, b 9.261, c 13.748, α 84.5, β 81.5, γ 73.4
V 0.440 0.879 0.740
V 0.915 0.043 0.581
V 0.138 0.444 0.761
V 0.621 0.130 0.259
Cr 0.955 0.546 0.113
Cr 0.238 0.007 0.095
Ge 0.251 0.537 0.417
Ge 0.556 0.470 0.950
F 0.209 0.154 0.011
F 0.297 0.429 0.044
F 0.786 0.428 0.043
F 0.085 0.905 0.041
F 0.543 0.907 0.049
F 0.454 0.657 0.977
F 0.631 0.152 0.542
F 0.552 0.414 0.421
F 0.271 0.692 0.345
F 0.096 0.166 0.539
F 0.220 0.901 0.632
F 0.054 0.451 0.373
F 0.943 0.653 0.007
F 0.650 0.862 0.823
F 0.116 0.638 0.172
F 0.535 0.694 0.707
F 0.005 0.387 0.188
F 0.178 0.868 0.823
F 0.657 0.637 0.171
F 0.844 0.100 0.701
F 0.812 0.517 0.856
F 0.229 0.917 0.208
F 0.399 0.132 0.161
F 0.325 0.517 0.855
F 0.659 0.284 0.920
F 0.888 0.130 0.148
F 0.704 0.761 0.415
F 0.577 0.699 0.498
F 0.016 0.927 0.484
F 0.125 0.584 0.535
F 0.354 0.074 0.723
F 0.724 0.894 0.634
F 0.526 0.325 0.233
F 0.185 0.291 0.844
F 0.849 0.132 0.333
F 0.955 0.390 0.690
F 0.714 0.936 0.249
F 0.059 0.634 0.727
F 0.373 0.129 0.352
F 0.427 0.390 0.687
V has 6 F at 1.69–2.01 Å; Cr has 6 F at 1.68–2.00 Å; Ge has 4 or 6 F at 1.69–1.87 Å.
By those neighbours, the V polyhedra share corners with one another and form isolated groups and chains; no two Cr share an anion; no two Ge share an anion. All the bonds between cations and anions together form isolated groups and chains.

A calculation below may use another cell or other axes, or relax the structure again.

## Magnetism of V2CrGeF20, polymorph S168

These runs look for the magnetic ground state. They fix a Hubbard U, try several fillings of the open shells, and go on to compare spin orders where there are any to compare.

Starting structure, polymorph S168, as r²SCAN+rVV10 relaxed it
atoms  volume (Å³ an atom)
48     13.498

Our DFT code, linear response in r²SCAN+U, polymorph S168, in a first state, with U in = Cr 4.0 eV, cell repeated 2×1×1
Crystal: 96 atoms, lattice volume = 1295.798 Å³
Cr (atom 44 and its equivalents): n₀ = 3.8633, χ₀ = -0.4637 eV⁻¹, χ = -0.1309 eV⁻¹, U = 5.481 eV
Cr (atom 45 and its equivalents): n₀ = 3.8639, χ₀ = -0.4580 eV⁻¹, χ = -0.1315 eV⁻¹, U = 5.423 eV

Our DFT code, linear response in r²SCAN+U, polymorph S168, in the lowest state of the search below, with U in = Cr 5.45 eV, cell repeated 2×1×1
Crystal: 96 atoms, lattice volume = 1295.798 Å³
Cr (atom 44 and its equivalents): n₀ = 3.8322, χ₀ = -0.4539 eV⁻¹, χ = -0.1293 eV⁻¹, U = 5.528 eV
Cr (atom 45 and its equivalents): n₀ = 3.8316, χ₀ = -0.4487 eV⁻¹, χ = -0.1301 eV⁻¹, U = 5.459 eV

U by element, polymorph S168. The U used comes from the state before the last search, as the mean over that element's sites, and the last column is how far it moves when recalculated in that search's lowest state
element  U used (eV)  from             change (eV)
Cr       5.45         linear response  0.04

Occupation-matrix control in r²SCAN+U, polymorph S168, Cr with 1 electrons: 5 of 5 starts converged (the shell has 5 high-spin fillings), and the lowest 5 are listed
start            above lowest (eV an ion)  gap (eV)  moments (μB)
↑ xy, ↓ none     0.0000                    1.57      F |m| 0.00 to 0.12 Cr +1.04,+1.00
↑ z2, ↓ none     0.0000                    1.57      F |m| 0.00 to 0.12 Cr +1.04,+1.00
↑ x2-y2, ↓ none  0.2177                    1.06      F |m| 0.00 to 0.11 Cr +1.02,+1.00
↑ yz, ↓ none     0.4005                    1.05      Cr +1.01,+1.01
↑ xz, ↓ none     0.4005                    1.05      Cr +1.01,+1.01

Our DFT code, U-ramping in r²SCAN+U, polymorph S168 (some columns)
ramp step   1: up U = 0.0000 eV  F+E_penalty+E_count = -59437.85761538 eV  (n_scf = 23, accepted)
ramp step   2: up U = 0.2500 eV  F+E_penalty+E_count = -59437.35445693 eV  (n_scf = 11, accepted)
ramp step   3: up U = 0.5000 eV  F+E_penalty+E_count = -59436.85211447 eV  (n_scf = 11, accepted)
ramp step   4: up U = 1.0000 eV  F+E_penalty+E_count = -59435.84991933 eV  (n_scf = 12, accepted)
ramp step   5: up U = 1.5000 eV  F+E_penalty+E_count = -59434.85113767 eV  (n_scf = 12, accepted)
ramp step   6: up U = 2.2500 eV  F+E_penalty+E_count = -59433.35968493 eV  (n_scf = 13, accepted)
ramp step   7: up U = 3.0000 eV  F+E_penalty+E_count = -59431.87686313 eV  (n_scf = 14, accepted)
ramp step   8: up U = 3.7500 eV  F+E_penalty+E_count = -59430.40350410 eV  (n_scf = 14, accepted)
ramp step   9: up U = 4.5000 eV  F+E_penalty+E_count = -59428.94072904 eV  (n_scf = 16, accepted)
ramp step  10: up U = 5.2500 eV  F+E_penalty+E_count = -59427.49009439 eV  (n_scf = 17, accepted)
ramp step  11: up U = 5.4500 eV  F+E_penalty+E_count = -59427.10557395 eV  (n_scf = 15, accepted)

The routes to the ground state at that U, polymorph S168. Each is named for its start, which the run is free to leave. The fillings tried have the nominal charge's count of electrons, or one within an electron of it. Where none of them beat the state that the search began with, an element's lowest filling is that state's
route                          E (eV)        gap (eV)  moments (μB)
lowest of all                  -59427.10557  1.561     F |m| 0.00 to 0.13 Cr +1.04,+1.01
each element's lowest filling  -59427.10557  1.56      F |m| 0.00 to 0.13 Cr +1.04,+1.01
Our code's search              -59427.10525  1.565     F |m| 0.00 to 0.13 Cr +1.04,-1.01
U-ramping                      -59427.10557  1.561     F |m| 0.00 to 0.13 Cr +1.04,+1.01

Unlike fillings after relaxation of the cell and atoms in r²SCAN+U+D4, polymorph S168. The spin orders are calculated on filling 1
state      atoms  volume (Å³ an atom)  space group  E (eV)        gap (eV)  moments (μB)
filling 1  48     14.123               P1           -59429.08139  1.459     F |m| 0.00 to 0.13 Cr +1.07,+1.03
filling 2  48     14.1                 P1           -59428.70963  1.108     F |m| 0.00 to 0.12 Cr +1.08,+1.03

The same in HSE06+D4, polymorph S168
state      E (eV)        gap (eV)  moments (μB)
filling 1  -59319.35984  2.947     Cr +0.85,+0.84
filling 2  -59318.97748  2.415     Cr +0.84,+0.84

The primitive cell to which the supercells and wavevectors below refer, and its spins, polymorph S168
a =   5.4066   0.0260  -0.0505  (Å; length 5.407)
b =   2.6913   9.0886  -0.0411  (Å; length 9.479)
c =   2.0155   0.9189  13.7953  (Å; length 13.972)
element  fractional position   moment (μB)
Cr       0.9633 0.5453 0.1092  +1.07
Cr       0.2477 0.0058 0.0982  +1.03

Collinear spin orders in r²SCAN+U, polymorph S168: the lowest 11 of 11, each against parallel spins in its own supercell (rows of the matrix on the primitive cell)
supercell    spins  above parallel (meV a primitive cell)  gap (eV)
101/011/002  uddu   -0.328                                 1.48
101/010/002  uudd   -0.260                                 1.48
101/010/002  uddu   -0.156                                 1.48
101/011/002  uudd   -0.088                                 1.48
101/010/002  uuud   -0.052                                 1.45
101/011/002  uuud   -0.052                                 1.45
100/011/002  uddu   0.068                                  1.45
100/010/002  uuud   0.194                                  1.44
100/011/002  uuud   0.194                                  1.45
100/011/002  uudd   0.322                                  1.45
100/010/001  ud     0.389                                  1.45

The order that is called the lowest from here on, polymorph S168
uddu in 101/011/002

Our DFT code, HSE06, polymorph S168, the lowest order, run in supercell 101/011/002
Crystal: 96 atoms, lattice volume = 1355.844 Å³
Magnetization: 0.0000 μB (388.0000 up, 388.0000 down)
Absolute magnetization: 5.4337 μB (∫|ρ↑−ρ↓|, with the PAW one-centre terms)
E sigma→0 (E₀):  -118631.688715 eV

Our DFT code, HSE06, polymorph S168, a rival (uudd in 101/011/002), run in supercell 101/011/002
Crystal: 96 atoms, lattice volume = 1355.844 Å³
Magnetization: 0.0000 μB (388.0000 up, 388.0000 down)
Absolute magnetization: 5.4342 μB (∫|ρ↑−ρ↓|, with the PAW one-centre terms)
E sigma→0 (E₀):  -118631.688675 eV

That rival above the lowest order, polymorph S168. It is the closest among the orders that fit one supercell with the lowest, kept their moments before the hybrid and differ from it in the fitted pairs' alignments. The hybrid's difference is rounded to a hundredth of a meV
functional  meV a primitive cell
r²SCAN+U    0.241
HSE06       0.020
other orders that lie below that rival in r²SCAN+U and weren't run in HSE06: 2, the nearest within 0.068 meV of the lowest

The lowest order after its own relaxation in r²SCAN+U+D4, polymorph S168. A supercell has its own k-mesh, so this energy doesn't compare with the primitive cell's
state         atoms  volume (Å³ an atom)  space group  E (eV)         gap (eV)  moments (μB)
lowest order  96     14.123               P1           -118858.16368  1.479     F |m| 0.00 to 0.13 Cr +1.07,-1.03,-1.07,+1.03



Our DFT code, the lowest of the runs with spin–orbit coupling, polymorph S168. Fully relativistic potentials give this energy a zero of its own.
r²SCAN+U gives a shell that isn't half full too little orbital moment, in an f shell by several times, so its orbital and total moments here are unreliable
Magnetization: |M| = 0.0000 μB,  M = (+0.0000, -0.0000, -0.0000) μB
E sigma→0 (E₀):  -118829.050490 eV
--- Hubbard shell moments (per corrected site; Tr N in electrons; μ in μ_B) ---
  shell 0 (Cr): Tr N=3.8265  μ_S=(-0.0840, +1.0017, +0.8483)  μ_L=(+0.0018, -0.0210, -0.0188)  μ=(-0.0823, +0.9807, +0.8295)
  shell 1 (Cr): Tr N=3.8256  μ_S=(+0.0806, -0.9605, -0.8133)  μ_L=(-0.0022, +0.0222, +0.0177)  μ=(+0.0784, -0.9383, -0.7956)
  shell 2 (Cr): Tr N=3.8265  μ_S=(+0.0840, -1.0017, -0.8483)  μ_L=(-0.0018, +0.0210, +0.0188)  μ=(+0.0823, -0.9807, -0.8295)
  shell 3 (Cr): Tr N=3.8256  μ_S=(-0.0806, +0.9605, +0.8133)  μ_L=(+0.0022, -0.0222, -0.0177)  μ=(-0.0784, +0.9383, +0.7956)

Our DFT code, high-frequency dielectric tensor by linear response in HSE06, polymorph S168, and the hybrid's share of exact exchange
  2.255    0.002   -0.010
  0.002    2.158   -0.028
 -0.010   -0.028    2.159
3 / trace = 3 / 6.571 = 0.457

On the structure relaxed in r2SCAN+EpsX+D4, polymorph S168 (96 atoms, P1, 13.876 Å³ an atom). The gaps are between the points of a coarse k-mesh, and so are upper limits
method and order                E (eV)         gap (eV)  net moment (μB)  moments (μB)
r2SCAN+EpsX+D4, lowest order    -118755.14875  6.998     0.0              Cr +0.85,-0.85,-0.85,+0.85
r2SCAN+EpsX+D4, parallel spins  -118755.14751  6.98      4.0              Cr +0.85,+0.85,+0.85,+0.85
HSE06+D4, lowest order          -118638.21966  3.18      0.0              Cr +0.79,-0.79,-0.79,+0.79

The lowest order's own cell after that relaxation, and its moments over 0.3 μB, polymorph S168
a =  -2.6856   8.9760   0.1404  (Å; length 9.370)
b = -10.7021  -0.0521   0.1473  (Å; length 10.703)
c =  -3.4160   1.0660  13.9065  (Å; length 14.360)
element  fractional position   moment (μB)
Cr       0.5473 0.6878 0.1082  +0.85
Cr       0.0073 0.3220 0.0961  -0.85
Cr       0.5473 0.1878 0.1082  -0.85
Cr       0.0073 0.8220 0.0961  +0.85

### Limits

An order is the lowest only among the collinear ones that were tried, and on the one state of the open shells that they started from. Any temperature is for classical spins with fitted couplings. For an open f shell that isn't half filled, those leave out the shell's large anisotropy, and the temperature is no prediction.

## Thermal expansion and heat capacity of polymorph S168

The phonons here are calculated in the learned interatomic potential that was used for the structure search.

### Polymorph S168

The structure (P1, 48 atoms) was taken from DFT and relaxed again in the learned potential, since phonons need a structure at rest in the forces that are used. Its volume went from 13.498 to 14.002 Å³ per atom, a change of 3.7%, and the furthest that an atom moved within the cell was 0.219 Å. The conventional cell is then a = 5.369, b = 9.445 and c = 13.974 Å, with α = 84.1°, β = 82.2° and γ = 73.6°.

The force constants come from moving each of the 48 atoms of the primitive cell by ±0.02 Å along three axes, in a supercell of 3168 atoms whose shortest repeat is 36.7 Å. On a mesh of 12×6×4 wave vectors, which avoids Γ, the frequencies reach 28.67 THz and average 10.09 THz. As interpolated, the lowest is imaginary, at 0.19i THz, and the 0.02% of the modes that are imaginary or under 0.1 THz are left out of every sum.

The softest interpolated modes were calculated again in supercells that hold their wave vectors, which are given in the conventional cell's reciprocal axes.

| q | Atoms in the supercell | Lowest mode as interpolated (THz) | Calculated directly (THz) |
| --- | --- | --- | --- |
| (0, −1/7, 1/7) | 336 | 0.22i | 0.16 |
| (0, 1/5, −1/5) | 240 | 0.27i | 0.22 |

The harmonic modes give the following.

| T (K) | Heat capacity at a fixed cell (J/(K mol of atoms)) | Vibrational entropy (J/(K mol of atoms)) |
| --- | --- | --- |
| 50 | 5.54 | 4.31 |
| 100 | 10.30 | 9.68 |
| 150 | 13.72 | 14.54 |
| 200 | 16.16 | 18.84 |
| 250 | 17.97 | 22.65 |
| 300 | 19.36 | 26.05 |
| 350 | 20.41 | 29.12 |
| 400 | 21.22 | 31.90 |
| 450 | 21.85 | 34.44 |
| 500 | 22.33 | 36.77 |
| 600 | 23.03 | 40.91 |
| 700 | 23.49 | 44.49 |
| 800 | 23.81 | 47.65 |
| 900 | 24.03 | 50.47 |
| 1000 | 24.19 | 53.01 |

As a test, six supercells were drawn from the harmonic phonons' own distribution of displacements, with zero-point motion. This is the rms force that the harmonic constants miss in them, as a share of the whole, at the first of 100, 300 and 600 K where it passes 40%. The test's supercell is smaller than the phonons', and has harmonic constants of its own. A large share need not shift an element's mean frequency much.

| T (K) | All atoms of S168 | F | V | Cr | Ge |
| --- | --- | --- | --- | --- | --- |
| 300 | 52% | 61% | 33% | 34% | 42% |

Polymorph S168's thermal expansion couldn't be calculated. To first order, warming to 300 K would strain it by 2.2% in the mean and 5.1% along one direction, and that theory is used only up to 1.7% and 3%. On the 12×6×4 mesh that gives the expansion, which can miss softer modes between its points, its lowest interpolated branch reaches 0.19i THz, and so soft a branch can make the strains from warming far too large. With the force constants interpolated between the supercell's own wave vectors, S168 has imaginary modes down to 0.27i THz, which are left out of any sum that meets them. At q = (0, 1/5, −1/5) in the conventional cell's reciprocal axes, interpolation gives 0.27i THz, and a supercell that holds that wave vector gives 0.22 THz. So that mode is an artefact of the interpolation. The potential has no spins, so magnetic order, its heat capacity and its coupling to the lattice are left out. In S168 52% of the rms force at 300 K isn't harmonic, so its values at that temperature and above are rough. No separate long-range electric term is added to the phonons, so the splitting of longitudinal from transverse optical modes is missing at Γ and rough near it. Values above room temperature assume that the phase survives.

## Inelastic neutron scattering of polymorph S168

The phonons here are calculated in the learned interatomic potential that was used for the structure search.

A neutron that creates a phonon loses that phonon's energy, so the scattering at each momentum transfer Q maps the spectrum. For one mode of angular frequency ω and eigenvector e, the strength is |Σ b·exp(−Q·U·Q/2)·(Q·e)/√m|²·(n + 1)·ħ/(2ω). Σ runs over the primitive cell's N atoms, b is the natural element's coherent scattering length in pymatgen's table, U the atom's mean square displacement, m its mass and n the mode's occupation. The dynamical matrix is taken at Q with the atoms' positions in its phases, so e already holds the phase factor through which the atoms interfere. S(Q, E) is the sum of the strengths in an energy bin, averaged over the directions of Q, and divided by N and by the bin's width. Modes under 0.1 THz are left out.

### Polymorph S168

The phonons are the learned potential's, from a supercell of 3168 atoms. In each of 40 shells of Q, 0.25 1/Å thick, 100 vectors were drawn at random. The table gives S(Q, E) in thousandths of fm² per meV and atom, averaged over ranges of Q in 1/Å. Empty rows are skipped. Below the optical modes the scattering comes from few of the vectors, and is the least sure. Warming fills the low modes, but its thermal factor also weakens every one-phonon line, so the warm spectrum can lie under the cold one at high energies.

| Energy (meV) | 20 K, Q 0 to 2 | 20 K, Q 2 to 4 | 20 K, Q 4 to 6 | 20 K, Q 6 to 8 | 20 K, Q 8 to 10 | 300 K, Q 2 to 10 |
| --- | --- | --- | --- | --- | --- | --- |
| 0.0 to 2.6 | 8.0 | 94.9 | 259.0 | 370.2 | 524.8 | 505.3 |
| 2.6 to 5.2 | 11.1 | 133.4 | 336.7 | 465.8 | 643.2 | 370.6 |
| 5.2 to 7.9 | 10.5 | 102.4 | 254.3 | 364.5 | 465.2 | 221.6 |
| 7.9 to 10.5 | 6.3 | 66.0 | 159.7 | 226.7 | 287.5 | 110.6 |
| 10.5 to 13.1 | 3.5 | 34.2 | 79.5 | 115.5 | 145.1 | 42.4 |
| 13.1 to 15.7 | 1.1 | 18.8 | 41.0 | 62.5 | 83.9 | 23.7 |
| 15.7 to 18.4 | 1.6 | 19.8 | 44.7 | 67.0 | 88.7 | 23.0 |
| 18.4 to 21.0 | 2.2 | 23.8 | 56.3 | 88.9 | 117.6 | 30.1 |
| 21.0 to 23.6 | 1.5 | 15.8 | 37.8 | 60.7 | 80.6 | 19.7 |
| 23.6 to 26.2 | 2.0 | 20.9 | 46.5 | 77.1 | 105.5 | 21.9 |
| 26.2 to 28.9 | 1.5 | 10.7 | 26.3 | 43.4 | 57.7 | 11.0 |
| 28.9 to 31.5 | 1.6 | 12.4 | 29.7 | 49.7 | 64.6 | 12.8 |
| 31.5 to 34.1 | 1.9 | 13.2 | 32.2 | 52.7 | 65.1 | 10.1 |
| 34.1 to 36.7 | 2.1 | 10.7 | 27.8 | 47.1 | 61.6 | 10.2 |
| 36.7 to 39.4 | 4.0 | 14.8 | 38.7 | 65.9 | 85.1 | 10.9 |
| 39.4 to 42.0 | 1.4 | 5.1 | 12.6 | 22.1 | 31.0 | 5.2 |
| 42.0 to 44.6 | 1.4 | 6.2 | 15.8 | 27.4 | 36.6 | 6.4 |
| 44.6 to 47.2 | 0.2 | 1.3 | 3.6 | 6.1 | 8.0 | 1.9 |
| 47.2 to 49.9 | 2.4 | 7.6 | 21.6 | 38.4 | 51.9 | 8.9 |
| 49.9 to 52.5 | 0.4 | 1.9 | 4.6 | 8.3 | 11.5 | 2.0 |
| 52.5 to 55.1 | 0.2 | 1.0 | 2.9 | 5.6 | 7.9 | 1.4 |
| 55.1 to 57.7 | 0.2 | 1.6 | 4.3 | 8.0 | 10.7 | 1.8 |
| 57.7 to 60.4 | 0.3 | 2.0 | 4.9 | 8.4 | 11.6 | 2.1 |
| 60.4 to 63.0 | 0.2 | 1.7 | 4.1 | 6.9 | 10.0 | 1.7 |
| 63.0 to 65.6 | 0.2 | 1.4 | 3.5 | 6.2 | 8.0 | 1.4 |
| 65.6 to 68.2 | 0.3 | 2.0 | 5.0 | 8.5 | 12.5 | 2.7 |
| 68.2 to 70.8 | 0.2 | 1.2 | 3.0 | 4.9 | 7.3 | 1.6 |
| 70.8 to 73.5 | 0.0 | 0.0 | 0.1 | 0.1 | 0.1 | 0.0 |
| 84.0 to 86.6 | 0.9 | 3.2 | 8.0 | 14.7 | 20.2 | 2.7 |
| 86.6 to 89.2 | 0.9 | 2.3 | 6.7 | 12.2 | 17.1 | 2.5 |
| 89.2 to 91.8 | 0.1 | 0.3 | 0.8 | 1.5 | 2.2 | 0.3 |
| 91.8 to 94.5 | 0.6 | 3.1 | 7.1 | 12.3 | 16.0 | 1.7 |
| 94.5 to 97.1 | 0.4 | 3.2 | 7.3 | 13.5 | 17.5 | 2.5 |
| 97.1 to 99.7 | 0.5 | 4.1 | 8.7 | 15.7 | 19.8 | 2.5 |
| 99.7 to 102.3 | 0.3 | 2.3 | 4.8 | 8.1 | 10.3 | 1.2 |
| 102.3 to 105.0 | 0.2 | 1.5 | 3.4 | 5.6 | 7.5 | 1.1 |
| 105.0 to 107.6 | 0.1 | 0.6 | 1.2 | 2.6 | 3.9 | 0.5 |
| 118.1 to 120.7 | 0.1 | 0.9 | 0.9 | 2.3 | 2.1 | 0.1 |

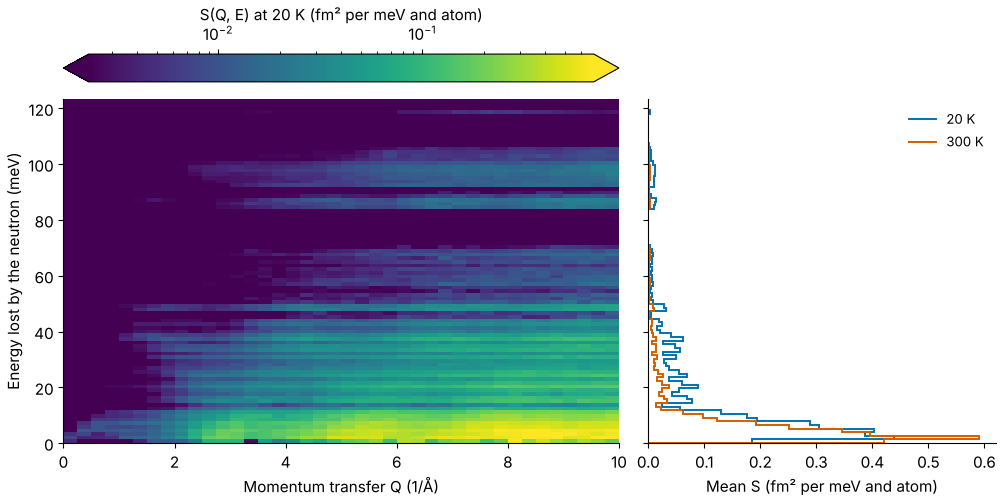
The coherent one-phonon scattering by a powder of S168 at 20 K (left, on a logarithmic scale), and its mean over Q from 2 to 10 1/Å at two temperatures (right). The speckle comes from sampling 100 vectors in each shell of Q.

These are the peaks of the mean spectrum at 20 K. A peak is a bin, 1.31 meV wide, that stands over three combined standard errors above the dip between it and any higher one. The search starts after the first bin that lies wholly above 0.1 THz, and at most the ten highest are listed. The spectrum is highest at 2.0 meV, with S = 0.4393 ±0.0133, but that bin doesn't pass this test, so the table omits it.

| Energy (meV) | THz | S (fm² per meV and atom) | Standard error of S over ten batches of directions |
| --- | --- | --- | --- |
| 15.1 | 3.65 | 0.0782 | ±0.0014 |
| 20.3 | 4.92 | 0.0894 | ±0.0011 |
| 24.3 | 5.87 | 0.0695 | ±0.0007 |
| 30.8 | 7.46 | 0.0502 | ±0.0004 |
| 33.5 | 8.09 | 0.0557 | ±0.0007 |
| 37.4 | 9.04 | 0.0623 | ±0.0005 |
| 42.6 | 10.31 | 0.0244 | ±0.0002 |
| 47.9 | 11.58 | 0.0311 | ±0.0007 |
| 87.2 | 21.10 | 0.0140 | ±0.0003 |
| 97.7 | 23.63 | 0.0126 | ±0.0001 |

### Limits

As a test, six supercells were drawn from the harmonic phonons' own distribution of displacements, with zero-point motion. This is the rms force that the harmonic constants miss in them, as a share of the whole, at the first of 100, 300 and 600 K where it passes 40%. The test's supercell is smaller than the phonons', and has harmonic constants of its own. A large share need not shift an element's mean frequency much.

| T (K) | All atoms of S168 | F | V | Cr | Ge |
| --- | --- | --- | --- | --- | --- |
| 300 | 52% | 61% | 33% | 34% | 42% |

The bars cover the sampling alone. Incoherent scattering, absorption, scattering by several phonons and the modes' widths are left out, as is which Q and E an instrument can reach. With the force constants interpolated between the supercell's own wave vectors, S168 has imaginary modes down to 0.27i THz, which are left out of any sum that meets them. At q = (0, 1/5, −1/5) in the conventional cell's reciprocal axes, interpolation gives 0.27i THz, and a supercell that holds that wave vector gives 0.22 THz. So that mode is an artefact of the interpolation. In S168 52% of the rms force at 300 K isn't harmonic, so its values at that temperature and above are rough. No separate long-range electric term is added to the phonons, so the splitting of longitudinal from transverse optical modes is missing at Γ and rough near it. The potential has no spins, and magnetic scattering is left out.

## Powder patterns and thermal motion of polymorph S168

DFT here is VASP in r²SCAN+rVV10.

The phonons here are calculated in the learned interatomic potential that was used for the structure search.

A powder pattern is how a laboratory would recognise the phase. The lines' places follow from the cell by Bragg's law, λ = 2d sin θ, and their strengths from the structure factor F = Σ f·exp(−2π² g·U·g)·exp(2πi g·r), summed over the atoms. Here g is the reciprocal vector of length 1/d, r an atom's place, U its tensor of mean square displacements, and f its scattering strength. For X-rays f starts at the atomic number and falls with sin θ/λ, and for neutrons it's a fixed length, which doesn't grow with the atomic number. Both come from standard tables for neutral, natural atoms. The wavelength is set to λ = 1.5406 Å (copper Kα₁) throughout.

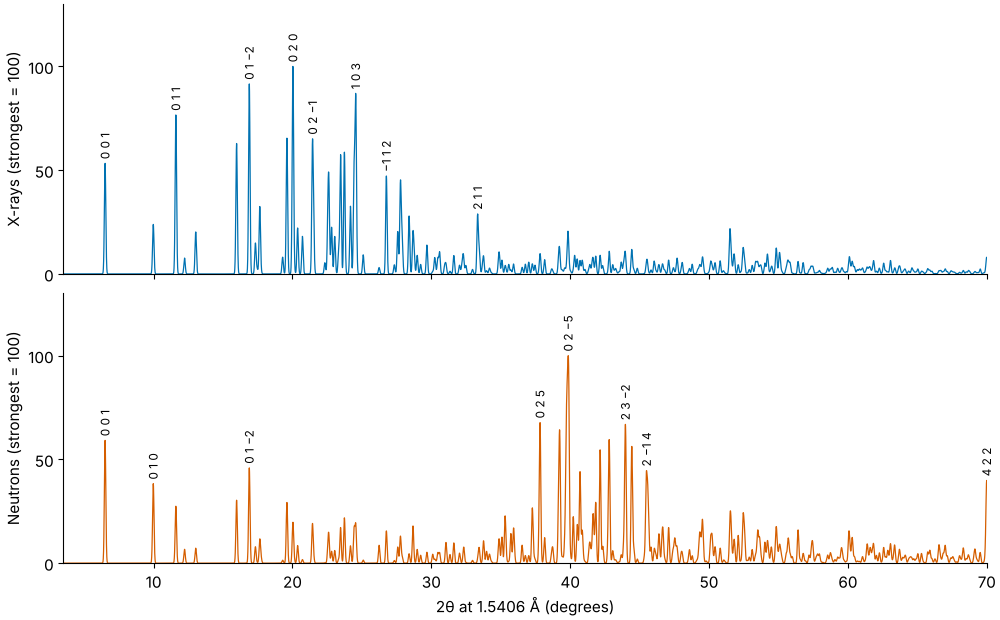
The calculated powder pattern of S168, for X-rays (top) and neutrons (bottom). Lines are given a full width of 0.12°, and some strong peaks are labelled, in the conventional cell of S168, by the reflection that adds the most at their top.

### Polymorph S168

DFT's static cell, in P1, has a = 5.379, b = 9.261 and c = 13.748 Å, with α = 84.5°, β = 81.5° and γ = 73.4°. No thermal expansion could be calculated for it, so that cell is used, and a warm sample's lines would shift.

#### Thermal motion

An atom of mass m has U = Σ E·e·e*/(m·ω²), averaged over the mesh's wave vectors and summed over the branches, where E is a mode's energy with its zero-point part and e the atom's part of its eigenvector. These come from the learned potential's harmonic phonons, on a mesh of 12×6×4. A finite mesh misses a little of the longest waves' motion. At 300 K the distinct sites have the following, in Å², with B = 8π²U for the mean.

| Element and Wyckoff letter | x | y | z | Least U | Middle | Greatest | Mean U | B |
| --- | --- | --- | --- | --- | --- | --- | --- | --- |
| F a | 0.2086 | 0.1535 | 0.0112 | 0.0298 | 0.0529 | 0.0745 | 0.0524 | 4.14 |
| F a | 0.2967 | 0.4286 | 0.0439 | 0.0182 | 0.0273 | 0.0367 | 0.0274 | 2.16 |
| F a | 0.7860 | 0.4276 | 0.0433 | 0.0170 | 0.0274 | 0.0374 | 0.0273 | 2.15 |
| F a | 0.0850 | 0.9053 | 0.0408 | 0.0315 | 0.0539 | 0.1343 | 0.0732 | 5.78 |
| F a | 0.5433 | 0.9071 | 0.0491 | 0.0271 | 0.0659 | 0.1013 | 0.0648 | 5.11 |
| F a | 0.4539 | 0.6571 | 0.9773 | 0.0247 | 0.0254 | 0.0356 | 0.0286 | 2.25 |
| F a | 0.6312 | 0.1521 | 0.5415 | 0.0271 | 0.0652 | 0.1081 | 0.0668 | 5.27 |
| F a | 0.5518 | 0.4136 | 0.4208 | 0.0773 | 0.1068 | 0.1423 | 0.1088 | 8.59 |
| F a | 0.2714 | 0.6923 | 0.3450 | 0.0402 | 0.0957 | 0.1740 | 0.1033 | 8.16 |
| F a | 0.0963 | 0.1656 | 0.5389 | 0.0287 | 0.0627 | 0.1033 | 0.0649 | 5.12 |
| F a | 0.2195 | 0.9013 | 0.6325 | 0.0264 | 0.0427 | 0.0507 | 0.0399 | 3.15 |
| F a | 0.0538 | 0.4514 | 0.3733 | 0.0560 | 0.0886 | 0.2005 | 0.1151 | 9.08 |
| F a | 0.9433 | 0.6533 | 0.0072 | 0.0249 | 0.0260 | 0.0405 | 0.0305 | 2.41 |
| F a | 0.6502 | 0.8620 | 0.8234 | 0.0316 | 0.0631 | 0.0982 | 0.0643 | 5.08 |
| F a | 0.1161 | 0.6384 | 0.1717 | 0.0213 | 0.0523 | 0.0631 | 0.0456 | 3.60 |
| F a | 0.5346 | 0.6940 | 0.7069 | 0.0284 | 0.0340 | 0.0764 | 0.0463 | 3.65 |
| F a | 0.0051 | 0.3875 | 0.1881 | 0.0225 | 0.0283 | 0.0488 | 0.0332 | 2.62 |
| F a | 0.1781 | 0.8683 | 0.8230 | 0.0341 | 0.0561 | 0.0958 | 0.0620 | 4.90 |
| F a | 0.6570 | 0.6369 | 0.1714 | 0.0226 | 0.0542 | 0.0621 | 0.0463 | 3.66 |
| F a | 0.8443 | 0.1002 | 0.7011 | 0.0381 | 0.0385 | 0.0629 | 0.0465 | 3.67 |
| F a | 0.8123 | 0.5174 | 0.8556 | 0.0191 | 0.0328 | 0.0429 | 0.0316 | 2.50 |
| F a | 0.2293 | 0.9166 | 0.2082 | 0.0273 | 0.0403 | 0.1025 | 0.0567 | 4.48 |
| F a | 0.3987 | 0.1321 | 0.1611 | 0.0289 | 0.0371 | 0.0772 | 0.0478 | 3.77 |
| F a | 0.3250 | 0.5172 | 0.8551 | 0.0178 | 0.0346 | 0.0435 | 0.0319 | 2.52 |
| F a | 0.6589 | 0.2837 | 0.9200 | 0.0245 | 0.0312 | 0.0491 | 0.0349 | 2.76 |
| F a | 0.8879 | 0.1297 | 0.1481 | 0.0270 | 0.0338 | 0.0555 | 0.0388 | 3.06 |
| F a | 0.7039 | 0.7607 | 0.4147 | 0.0857 | 0.1224 | 0.1866 | 0.1316 | 10.39 |
| F a | 0.5774 | 0.6985 | 0.4982 | 0.0704 | 0.1110 | 0.1746 | 0.1187 | 9.37 |
| F a | 0.0158 | 0.9270 | 0.4840 | 0.0386 | 0.0596 | 0.0734 | 0.0572 | 4.52 |
| F a | 0.1252 | 0.5839 | 0.5346 | 0.0306 | 0.1142 | 0.1435 | 0.0961 | 7.59 |
| F a | 0.3543 | 0.0738 | 0.7232 | 0.0367 | 0.0417 | 0.0810 | 0.0531 | 4.20 |
| F a | 0.7245 | 0.8945 | 0.6340 | 0.0276 | 0.0391 | 0.0547 | 0.0404 | 3.19 |
| F a | 0.5263 | 0.3246 | 0.2334 | 0.0373 | 0.0400 | 0.0724 | 0.0499 | 3.94 |
| F a | 0.1845 | 0.2913 | 0.8440 | 0.0265 | 0.0401 | 0.0519 | 0.0395 | 3.12 |
| F a | 0.8485 | 0.1323 | 0.3334 | 0.0316 | 0.0780 | 0.1143 | 0.0746 | 5.89 |
| F a | 0.9549 | 0.3896 | 0.6897 | 0.0218 | 0.0484 | 0.0599 | 0.0434 | 3.42 |
| F a | 0.7143 | 0.9356 | 0.2494 | 0.0347 | 0.0424 | 0.1135 | 0.0635 | 5.02 |
| F a | 0.0589 | 0.6336 | 0.7270 | 0.0235 | 0.0278 | 0.0426 | 0.0313 | 2.47 |
| F a | 0.3732 | 0.1287 | 0.3522 | 0.0305 | 0.0959 | 0.1400 | 0.0888 | 7.01 |
| F a | 0.4265 | 0.3904 | 0.6873 | 0.0224 | 0.0501 | 0.0601 | 0.0442 | 3.49 |
| V a | 0.4398 | 0.8789 | 0.7397 | 0.0266 | 0.0359 | 0.0486 | 0.0370 | 2.92 |
| V a | 0.9151 | 0.0435 | 0.5813 | 0.0264 | 0.0295 | 0.0523 | 0.0361 | 2.85 |
| V a | 0.1383 | 0.4443 | 0.7614 | 0.0196 | 0.0210 | 0.0306 | 0.0237 | 1.87 |
| V a | 0.6214 | 0.1302 | 0.2594 | 0.0280 | 0.0357 | 0.0542 | 0.0393 | 3.10 |
| Cr a | 0.9546 | 0.5459 | 0.1134 | 0.0192 | 0.0226 | 0.0303 | 0.0240 | 1.90 |
| Cr a | 0.2378 | 0.0070 | 0.0953 | 0.0260 | 0.0282 | 0.0451 | 0.0331 | 2.61 |
| Ge a | 0.2509 | 0.5367 | 0.4174 | 0.0329 | 0.0601 | 0.0892 | 0.0607 | 4.80 |
| Ge a | 0.5556 | 0.4696 | 0.9497 | 0.0150 | 0.0205 | 0.0254 | 0.0203 | 1.60 |

| T (K) | Mean U of F | Mean U of V | Mean U of Cr | Mean U of Ge |
| --- | --- | --- | --- | --- |
| 0 | 0.0065 | 0.0027 | 0.0024 | 0.0028 |
| 100 | 0.0208 | 0.0118 | 0.0100 | 0.0139 |
| 200 | 0.0392 | 0.0229 | 0.0192 | 0.0271 |
| 300 | 0.0580 | 0.0340 | 0.0286 | 0.0405 |
| 400 | 0.0770 | 0.0452 | 0.0380 | 0.0539 |
| 600 | 0.1151 | 0.0677 | 0.0568 | 0.0808 |
| 900 | 0.1723 | 0.1014 | 0.0851 | 0.1211 |

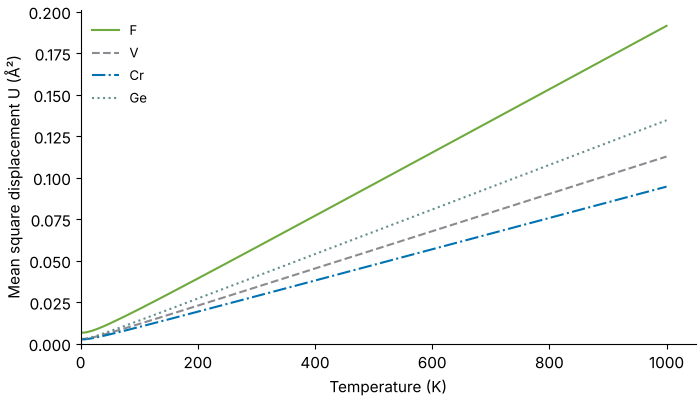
The harmonic mean square displacement along one direction in S168, averaged over directions and over each element's atoms. What remains at 0 K is zero-point motion.

#### The strongest X-ray line, worked through

For 0 2 0, d = 4.4295 Å, so 2θ = 20.03° and sin θ/λ = 0.1129 per Å. Each element's sum is over its atoms in the calculated cell of 48, and holds their phases and thermal factors.

| Element | f (electrons) | Sum, real part | Imaginary part |
| --- | --- | --- | --- |
| F | 8.13 | 1.020 | 0.479 |
| V | 19.99 | 1.552 | −0.133 |
| Cr | 21.34 | 1.783 | 0.615 |
| Ge | 29.03 | 1.727 | 0.045 |

Adding f times each sum gives |F| = 128.4 electrons. The line's strength is |F|² times the number of equivalent reflections, 2, times the Lorentz and polarisation factor (1 + cos²2θ)/(sin²θ·cos θ) = 63.2. Neutrons have the same form without the factor 1 + cos²2θ.

#### Lines

From 2θ = 3.1° to 70°, 427 distinct reflections reach 1% of the strongest for X-rays or for neutrons. These are the 150 strongest. Reflections that overlap are listed apart.

| h k l | d (Å) | 2θ (°) | Equivalents | X-ray F (electrons) | X-ray strength (strongest = 100) | Neutron F (fm) | Neutron strength (strongest = 100) |
| --- | --- | --- | --- | --- | --- | --- | --- |
| 0 0 1 | 13.5751 | 6.51 | 2 | 30.2 | 54.1 | 15.3 | 93.3 |
| 0 1 0 | 8.8590 | 9.98 | 2 | 31.1 | 24.2 | 18.8 | 60.4 |
| 0 1 1 | 7.6212 | 11.60 | 2 | 64.9 | 77.7 | 18.5 | 43.3 |
| 0 1 −1 | 7.2320 | 12.23 | 2 | 21.6 | 7.8 | 9.6 | 10.5 |
| 0 0 2 | 6.7876 | 13.03 | 2 | 37.5 | 20.6 | 10.6 | 11.4 |
| 0 1 2 | 5.5432 | 15.98 | 2 | 81.3 | 63.8 | 26.7 | 47.8 |
| 0 1 −2 | 5.2450 | 16.89 | 2 | 103.9 | 92.9 | 34.7 | 72.4 |
| 1 0 0 | 5.1127 | 17.33 | 2 | 42.9 | 15.0 | 14.8 | 12.5 |
| 1 1 1 | 5.0222 | 17.65 | 2 | 64.5 | 32.8 | 17.9 | 17.6 |
| 1 0 −1 | 4.5973 | 19.29 | 2 | 35.4 | 8.2 | 6.9 | 2.2 |
| 1 1 −1 | 4.5261 | 19.60 | 2 | 80.7 | 41.3 | 23.2 | 24.2 |
| 0 0 3 | 4.5250 | 19.60 | 2 | 63.0 | 25.1 | 22.1 | 21.9 |
| 0 2 0 | 4.4295 | 20.03 | 2 | 128.4 | 100.0 | 26.3 | 29.9 |
| 1 0 2 | 4.3561 | 20.37 | 2 | 61.9 | 22.5 | 17.9 | 13.4 |
| 0 2 1 | 4.2839 | 20.72 | 2 | 57.0 | 18.4 | 8.2 | 2.7 |
| 0 2 −1 | 4.1417 | 21.44 | 2 | 105.7 | 58.8 | 27.6 | 28.9 |
| 0 1 3 | 4.1266 | 21.52 | 2 | 63.7 | 21.2 | 10.6 | 4.2 |
| 0 1 −3 | 3.9395 | 22.55 | 2 | 72.0 | 24.6 | 16.6 | 9.4 |
| 1 2 0 | 3.9272 | 22.62 | 2 | 87.4 | 35.9 | 19.0 | 12.3 |
| 1 −1 1 | 3.8943 | 22.82 | 2 | 70.2 | 22.8 | 16.4 | 9.0 |
| 1 0 −2 | 3.8568 | 23.04 | 2 | 63.6 | 18.3 | 17.1 | 9.6 |
| 0 2 2 | 3.8106 | 23.32 | 2 | 48.7 | 10.5 | 9.4 | 2.8 |
| 1 1 −2 | 3.7884 | 23.46 | 2 | 115.4 | 58.0 | 29.2 | 27.0 |
| −1 1 1 | 3.7451 | 23.74 | 2 | 118.2 | 59.5 | 33.3 | 34.4 |
| 1 1 3 | 3.6787 | 24.17 | 2 | 89.9 | 33.1 | 21.0 | 13.2 |
| 1 2 2 | 3.6400 | 24.43 | 2 | 107.2 | 46.0 | 28.4 | 23.7 |
| 1 0 3 | 3.6226 | 24.55 | 2 | 138.8 | 76.4 | 29.6 | 25.4 |
| 0 2 −2 | 3.6160 | 24.60 | 2 | 47.4 | 8.9 | 10.5 | 3.2 |
| 1 −1 2 | 3.5458 | 25.09 | 2 | 49.7 | 9.3 | 9.1 | 2.3 |
| 0 0 4 | 3.3938 | 26.24 | 2 | 30.1 | 3.1 | 23.0 | 13.6 |
| −1 1 2 | 3.3286 | 26.76 | 2 | 120.3 | 47.9 | 31.5 | 24.5 |
| 0 1 4 | 3.2316 | 27.58 | 2 | 81.6 | 20.7 | 22.9 | 12.2 |
| 1 2 3 | 3.2097 | 27.77 | 2 | 117.4 | 42.2 | 29.5 | 20.0 |
| 1 2 −2 | 3.2007 | 27.85 | 2 | 56.9 | 9.8 | 7.5 | 1.3 |
| 1 0 −3 | 3.1946 | 27.91 | 2 | 65.0 | 12.8 | 13.0 | 3.9 |
| 1 1 −3 | 3.1405 | 28.40 | 2 | 98.6 | 28.3 | 18.1 | 7.2 |
| 0 1 −4 | 3.1103 | 28.68 | 2 | 82.3 | 19.3 | 36.1 | 28.1 |
| 1 −1 3 | 3.1010 | 28.77 | 2 | 50.6 | 7.3 | 5.6 | 0.7 |
| 0 2 −3 | 3.0785 | 28.98 | 2 | 57.1 | 9.1 | 22.2 | 10.4 |
| 1 0 4 | 3.0076 | 29.68 | 2 | 72.9 | 14.1 | 20.2 | 8.3 |
| 0 3 0 | 2.9530 | 30.24 | 2 | 55.0 | 7.7 | 11.7 | 2.7 |
| 1 3 0 | 2.9316 | 30.47 | 2 | 54.9 | 7.5 | 20.1 | 7.8 |
| 1 −2 1 | 2.9197 | 30.59 | 2 | 64.8 | 10.4 | 19.6 | 7.3 |
| −1 2 1 | 2.8776 | 31.05 | 2 | 43.2 | 4.5 | 29.0 | 15.6 |
| 1 3 2 | 2.8275 | 31.62 | 2 | 62.3 | 9.0 | 29.2 | 15.4 |
| 1 3 −1 | 2.7922 | 32.03 | 2 | 43.5 | 4.3 | 20.8 | 7.6 |
| 0 3 2 | 2.7664 | 32.34 | 2 | 43.3 | 4.1 | 25.8 | 11.4 |
| 2 1 1 | 2.6862 | 33.33 | 2 | 114.6 | 27.2 | 1.6 | 0.0 |
| 1 0 −4 | 2.6764 | 33.45 | 2 | 73.0 | 10.9 | 21.5 | 7.5 |
| 0 3 −2 | 2.6529 | 33.76 | 2 | 63.8 | 8.2 | 32.5 | 16.8 |
| 2 2 1 | 2.5694 | 34.89 | 2 | 36.6 | 2.5 | 23.8 | 8.5 |
| 2 0 0 | 2.5563 | 35.07 | 2 | 39.8 | 2.9 | 23.5 | 8.2 |
| 0 1 −5 | 2.5552 | 35.09 | 2 | 45.9 | 3.9 | 28.2 | 11.8 |
| 0 3 3 | 2.5404 | 35.30 | 2 | 33.5 | 2.0 | 39.1 | 22.4 |
| 2 2 0 | 2.5382 | 35.33 | 2 | 33.3 | 2.0 | 24.3 | 8.6 |
| 2 2 2 | 2.5111 | 35.73 | 2 | 33.0 | 1.9 | 39.6 | 22.4 |
| 2 0 2 | 2.4984 | 35.92 | 2 | 52.2 | 4.8 | 40.6 | 23.4 |
| 2 1 3 | 2.4576 | 36.53 | 2 | 30.6 | 1.6 | 28.9 | 11.5 |
| 0 3 −3 | 2.4107 | 37.27 | 2 | 55.0 | 4.9 | 55.3 | 40.5 |
| 2 2 3 | 2.3799 | 37.77 | 2 | 30.4 | 1.4 | 38.6 | 19.3 |
| 0 2 5 | 2.3762 | 37.83 | 2 | 62.1 | 6.0 | 80.4 | 83.5 |
| 1 3 4 | 2.3754 | 37.84 | 2 | 46.1 | 3.3 | 33.2 | 14.2 |
| 2 0 3 | 2.3565 | 38.16 | 2 | 66.7 | 6.8 | 38.3 | 18.6 |
| 1 −1 5 | 2.3221 | 38.75 | 2 | 27.2 | 1.1 | 28.8 | 10.3 |
| 2 −1 1 | 2.2986 | 39.16 | 2 | 49.6 | 3.6 | 51.6 | 32.4 |
| 1 −3 0 | 2.2971 | 39.19 | 2 | 19.1 | 0.5 | 24.6 | 7.3 |
| 2 3 1 | 2.2951 | 39.22 | 2 | 70.5 | 7.2 | 31.9 | 12.3 |
| 0 3 4 | 2.2937 | 39.25 | 2 | 23.4 | 0.8 | 58.9 | 41.9 |
| 2 −1 0 | 2.2932 | 39.25 | 2 | 46.6 | 3.1 | 54.2 | 35.4 |
| 1 −2 4 | 2.2732 | 39.62 | 2 | 15.2 | 0.3 | 28.3 | 9.5 |
| 1 −3 1 | 2.2694 | 39.68 | 2 | 18.3 | 0.5 | 36.4 | 15.7 |
| 2 3 0 | 2.2672 | 39.72 | 2 | 34.4 | 1.7 | 80.2 | 76.0 |
| 2 2 −2 | 2.2631 | 39.80 | 2 | 47.8 | 3.2 | 47.5 | 26.6 |
| 2 1 4 | 2.2626 | 39.81 | 2 | 48.5 | 3.3 | 31.0 | 11.3 |
| 0 0 6 | 2.2625 | 39.81 | 2 | 42.6 | 2.5 | 70.0 | 57.8 |
| −1 3 1 | 2.2604 | 39.85 | 2 | 87.6 | 10.7 | 6.6 | 0.5 |
| 2 3 2 | 2.2587 | 39.88 | 2 | 27.4 | 1.0 | 42.0 | 20.7 |
| 0 2 −5 | 2.2579 | 39.89 | 2 | 52.9 | 3.9 | 92.3 | 100.0 |
| 2 −1 2 | 2.2404 | 40.22 | 2 | 32.0 | 1.4 | 55.2 | 35.3 |
| 1 4 2 | 2.2351 | 40.32 | 2 | 80.8 | 8.9 | 3.1 | 0.1 |
| −2 1 1 | 2.2256 | 40.50 | 2 | 72.8 | 7.1 | 44.0 | 22.2 |
| 0 1 6 | 2.2229 | 40.55 | 2 | 15.2 | 0.3 | 30.3 | 10.5 |
| 0 4 0 | 2.2147 | 40.71 | 2 | 70.1 | 6.5 | 78.2 | 69.3 |
| 2 2 4 | 2.2066 | 40.86 | 2 | 64.5 | 5.5 | 41.0 | 18.9 |
| 2 3 −1 | 2.1817 | 41.35 | 2 | 27.1 | 0.9 | 25.6 | 7.2 |
| 2 0 4 | 2.1781 | 41.42 | 2 | 57.0 | 4.2 | 33.6 | 12.4 |
| 0 3 −4 | 2.1672 | 41.64 | 2 | 23.4 | 0.7 | 34.5 | 12.9 |
| 2 3 3 | 2.1666 | 41.65 | 2 | 58.5 | 4.3 | 40.8 | 18.1 |
| 0 1 −6 | 2.1627 | 41.73 | 2 | 21.1 | 0.6 | 27.4 | 8.1 |
| 2 1 −3 | 2.1573 | 41.84 | 2 | 83.1 | 8.6 | 64.8 | 45.3 |
| 0 4 2 | 2.1419 | 42.15 | 2 | 85.9 | 9.1 | 89.9 | 86.0 |
| 2 −1 3 | 2.1317 | 42.37 | 2 | 34.1 | 1.4 | 27.1 | 7.8 |
| 2 0 −3 | 2.1145 | 42.73 | 2 | 21.2 | 0.5 | 39.2 | 16.0 |
| −2 1 2 | 2.1106 | 42.81 | 2 | 95.9 | 10.9 | 92.9 | 89.4 |
| 1 2 6 | 2.0990 | 43.06 | 2 | 61.7 | 4.5 | 30.2 | 9.4 |
| 0 2 6 | 2.0633 | 43.84 | 2 | 65.0 | 4.8 | 33.6 | 11.2 |
| 2 1 5 | 2.0586 | 43.95 | 2 | 79.5 | 7.1 | 70.8 | 49.6 |
| 2 3 −2 | 2.0564 | 44.00 | 2 | 50.0 | 2.8 | 78.7 | 61.1 |
| 2 3 4 | 2.0375 | 44.43 | 2 | 91.4 | 9.1 | 86.7 | 73.0 |
| 0 4 3 | 2.0358 | 44.47 | 2 | 45.3 | 2.2 | 40.7 | 16.0 |
| 1 −1 6 | 2.0309 | 44.58 | 2 | 45.0 | 2.2 | 32.4 | 10.2 |
| 2 −1 4 | 1.9931 | 45.47 | 2 | 52.6 | 2.9 | 78.5 | 57.5 |
| 2 −2 0 | 1.9890 | 45.57 | 2 | 36.8 | 1.4 | 42.7 | 17.0 |
| 2 −2 1 | 1.9888 | 45.58 | 2 | 25.7 | 0.7 | 54.4 | 27.5 |
| 2 4 1 | 1.9853 | 45.66 | 2 | 16.9 | 0.3 | 47.9 | 21.2 |
| 1 0 −6 | 1.9788 | 45.82 | 2 | 43.5 | 1.9 | 36.2 | 12.1 |
| 2 1 −4 | 1.9572 | 46.35 | 2 | 50.7 | 2.6 | 34.6 | 10.8 |
| 1 1 −6 | 1.9549 | 46.41 | 2 | 52.8 | 2.8 | 40.8 | 15.0 |
| 2 −2 2 | 1.9472 | 46.61 | 2 | 44.2 | 1.9 | 33.6 | 10.1 |
| 0 3 −5 | 1.9440 | 46.69 | 2 | 48.3 | 2.3 | 41.4 | 15.3 |
| 2 0 −4 | 1.9284 | 47.09 | 2 | 84.1 | 6.8 | 55.5 | 27.0 |
| 2 3 −3 | 1.9113 | 47.53 | 2 | 16.4 | 0.3 | 44.5 | 17.1 |
| 2 4 3 | 1.9070 | 47.65 | 2 | 11.7 | 0.1 | 30.0 | 7.7 |
| 1 2 −6 | 1.8462 | 49.32 | 2 | 62.2 | 3.3 | 42.0 | 14.3 |
| 2 −1 5 | 1.8435 | 49.40 | 2 | 50.2 | 2.2 | 41.6 | 14.0 |
| 2 2 6 | 1.8394 | 49.52 | 2 | 82.8 | 5.9 | 57.4 | 26.6 |
| −2 1 4 | 1.8190 | 50.11 | 2 | 81.0 | 5.5 | 46.6 | 17.1 |
| 2 4 −2 | 1.8161 | 50.19 | 2 | 51.5 | 2.2 | 31.8 | 8.0 |
| 0 2 7 | 1.8151 | 50.22 | 2 | 47.3 | 1.9 | 40.0 | 12.6 |
| 0 4 −4 | 1.8080 | 50.43 | 2 | 80.4 | 5.3 | 39.3 | 12.1 |
| 2 1 −5 | 1.7730 | 51.50 | 2 | 117.0 | 10.7 | 39.1 | 11.5 |
| 0 5 0 | 1.7718 | 51.54 | 2 | 56.5 | 2.5 | 44.8 | 15.1 |
| 0 5 1 | 1.7699 | 51.60 | 2 | 77.2 | 4.6 | 45.6 | 15.7 |
| 1 −3 5 | 1.7642 | 51.78 | 2 | 82.6 | 5.3 | 32.3 | 7.8 |
| 2 3 −4 | 1.7627 | 51.82 | 2 | 79.3 | 4.9 | 39.2 | 11.5 |
| 2 0 −5 | 1.7541 | 52.10 | 2 | 76.8 | 4.5 | 53.3 | 21.1 |
| 0 5 −1 | 1.7441 | 52.42 | 2 | 75.2 | 4.3 | 37.2 | 10.1 |
| 2 3 6 | 1.7429 | 52.46 | 2 | 96.2 | 6.9 | 56.2 | 23.1 |
| 0 2 −7 | 1.7403 | 52.54 | 2 | 83.1 | 5.2 | 50.3 | 18.5 |
| 2 2 −5 | 1.7233 | 53.10 | 2 | 66.3 | 3.2 | 32.8 | 7.7 |
| 2 4 −3 | 1.7115 | 53.50 | 2 | 69.8 | 3.5 | 46.4 | 15.3 |
| 2 −3 1 | 1.7103 | 53.54 | 2 | 47.2 | 1.6 | 35.6 | 9.0 |
| 2 5 1 | 1.7074 | 53.64 | 2 | 59.6 | 2.5 | 48.8 | 16.9 |
| 2 −1 6 | 1.6961 | 54.02 | 2 | 71.8 | 3.6 | 35.3 | 8.7 |
| 2 1 7 | 1.6909 | 54.20 | 2 | 100.8 | 7.1 | 40.6 | 11.4 |
| 0 5 3 | 1.6828 | 54.48 | 2 | 48.9 | 1.6 | 36.8 | 9.3 |
| −2 1 5 | 1.6728 | 54.84 | 2 | 105.4 | 7.5 | 51.2 | 17.9 |
| 3 1 4 | 1.6669 | 55.05 | 2 | 102.9 | 7.1 | 34.6 | 8.1 |
| 2 0 7 | 1.6483 | 55.72 | 2 | 53.1 | 1.8 | 34.9 | 8.1 |
| 0 4 6 | 1.6300 | 56.40 | 2 | 72.6 | 3.4 | 54.1 | 19.1 |
| −2 2 5 | 1.5519 | 59.52 | 2 | 53.8 | 1.6 | 39.3 | 9.3 |
| 0 4 −6 | 1.5393 | 60.06 | 2 | 45.7 | 1.2 | 54.0 | 17.3 |
| 2 5 5 | 1.5336 | 60.30 | 2 | 95.6 | 5.0 | 51.7 | 15.8 |
| 0 6 1 | 1.4770 | 62.87 | 2 | 40.3 | 0.8 | 37.4 | 7.8 |
| 2 1 −7 | 1.4668 | 63.36 | 2 | 58.2 | 1.7 | 43.9 | 10.5 |
| 0 4 −7 | 1.4193 | 65.74 | 2 | 71.9 | 2.3 | 38.8 | 7.8 |
| −2 3 5 | 1.4162 | 65.90 | 2 | 59.7 | 1.6 | 41.7 | 9.0 |
| 0 2 −9 | 1.4035 | 66.57 | 2 | 46.8 | 1.0 | 37.7 | 7.2 |
| −2 4 3 | 1.3953 | 67.02 | 2 | 68.3 | 2.0 | 42.2 | 9.0 |
| 4 2 2 | 1.3431 | 69.99 | 2 | 132.0 | 6.9 | 107.7 | 55.3 |

### Limits

As a test, six supercells were drawn from the harmonic phonons' own distribution of displacements, with zero-point motion. This is the rms force that the harmonic constants miss in them, as a share of the whole, at the first of 100, 300 and 600 K where it passes 40%. The test's supercell is smaller than the phonons', and has harmonic constants of its own. A large share need not shift an element's mean frequency much.

| T (K) | All atoms of S168 | F | V | Cr | Ge |
| --- | --- | --- | --- | --- | --- |
| 300 | 52% | 61% | 33% | 34% | 42% |

Texture, absorption, anomalous scattering and diffuse scattering are left out. No thermal expansion could be calculated for S168, so its cell is the static one, and a warm sample's lines would shift. The neutron pattern is the nuclei's alone, with no magnetic lines. With the force constants interpolated between the supercell's own wave vectors, S168 has imaginary modes down to 0.27i THz, which are left out of any sum that meets them. At q = (0, 1/5, −1/5) in the conventional cell's reciprocal axes, interpolation gives 0.27i THz, and a supercell that holds that wave vector gives 0.22 THz. So that mode is an artefact of the interpolation. In S168 52% of the rms force at 300 K isn't harmonic, so its values at that temperature and above are rough. No separate long-range electric term is added to the phonons, so the splitting of longitudinal from transverse optical modes is missing at Γ and rough near it.

## Local structure and the atoms' vibrations of polymorph S168

The phonons here are calculated in the learned interatomic potential that was used for the structure search.

Total scattering and X-ray absorption fine structure see distances between atoms, blurred by vibration. Neighbours tend to move together, so the blur is less than their separate motions would give. For two atoms joined by the unit vector d, the mean square relative displacement is σ² = d·U₁·d + d·U₂·d − 2⟨(d·u₁)(d·u₂)⟩, where U is an atom's own mean square displacement and the last term is summed over all the phonons with their phases.

### Polymorph S168

The phonons are the learned potential's, from a supercell of 3168 atoms and a mesh of 12×6×4 wave vectors. Distances are those of its static structure, with no thermal expansion.

#### Near contacts

Each row is a set of contacts that symmetry makes equal, in the first shell of its two elements. Two elements are listed if their shortest distance is within 1.25 times the larger of their nearest-neighbour distances. A shell ends at the widest gap in their distances that begins within 1.35 times the shortest. σ² is in Å². The last column is the share of the two atoms' separate motion at 300 K that their moving together removes.

| Pair | Length (Å) | In the primitive cell | σ² at 20 K | σ² at 100 K | σ² at 200 K | σ² at 300 K | σ² at 450 K | σ² at 600 K | Correlation |
| --- | --- | --- | --- | --- | --- | --- | --- | --- | --- |
| F–F | 1.410 | 1 | 0.0019 | 0.0019 | 0.0019 | 0.0019 | 0.0020 | 0.0023 | 99% |
| V–F | 1.688 | 1 | 0.0015 | 0.0015 | 0.0016 | 0.0016 | 0.0018 | 0.0021 | 97% |
| V–F | 1.688 | 1 | 0.0015 | 0.0015 | 0.0016 | 0.0016 | 0.0018 | 0.0021 | 96% |
| V–F | 1.689 | 1 | 0.0015 | 0.0015 | 0.0016 | 0.0016 | 0.0018 | 0.0021 | 98% |
| V–F | 1.691 | 1 | 0.0015 | 0.0015 | 0.0016 | 0.0016 | 0.0018 | 0.0021 | 96% |
| V–F | 1.699 | 1 | 0.0016 | 0.0016 | 0.0016 | 0.0017 | 0.0019 | 0.0022 | 97% |
| V–F | 1.700 | 1 | 0.0016 | 0.0016 | 0.0016 | 0.0017 | 0.0019 | 0.0022 | 97% |
| V–F | 1.702 | 1 | 0.0016 | 0.0016 | 0.0016 | 0.0017 | 0.0019 | 0.0022 | 98% |
| V–F | 1.702 | 1 | 0.0016 | 0.0016 | 0.0016 | 0.0017 | 0.0019 | 0.0022 | 97% |
| V–F | 1.704 | 1 | 0.0016 | 0.0016 | 0.0016 | 0.0017 | 0.0019 | 0.0022 | 97% |
| V–F | 1.713 | 1 | 0.0016 | 0.0016 | 0.0016 | 0.0017 | 0.0020 | 0.0023 | 97% |
| V–F | 1.716 | 1 | 0.0016 | 0.0016 | 0.0017 | 0.0018 | 0.0020 | 0.0024 | 98% |
| V–F | 1.718 | 1 | 0.0016 | 0.0016 | 0.0017 | 0.0017 | 0.0020 | 0.0023 | 98% |
| V–F | 1.725 | 1 | 0.0017 | 0.0017 | 0.0017 | 0.0018 | 0.0020 | 0.0024 | 98% |
| V–F | 1.727 | 1 | 0.0017 | 0.0017 | 0.0017 | 0.0018 | 0.0021 | 0.0024 | 98% |
| V–F | 1.730 | 1 | 0.0017 | 0.0017 | 0.0017 | 0.0018 | 0.0021 | 0.0025 | 98% |
| V–F | 1.731 | 1 | 0.0017 | 0.0017 | 0.0017 | 0.0018 | 0.0021 | 0.0025 | 98% |
| V–F | 1.926 | 1 | 0.0028 | 0.0029 | 0.0033 | 0.0040 | 0.0053 | 0.0068 | 94% |
| V–F | 1.933 | 1 | 0.0028 | 0.0029 | 0.0034 | 0.0041 | 0.0055 | 0.0070 | 93% |
| V–F | 1.954 | 1 | 0.0030 | 0.0032 | 0.0038 | 0.0048 | 0.0065 | 0.0083 | 91% |
| V–F | 1.961 | 1 | 0.0031 | 0.0033 | 0.0040 | 0.0050 | 0.0067 | 0.0086 | 91% |
| V–F | 1.979 | 1 | 0.0032 | 0.0035 | 0.0043 | 0.0055 | 0.0075 | 0.0096 | 92% |
| V–F | 1.984 | 1 | 0.0032 | 0.0035 | 0.0043 | 0.0055 | 0.0076 | 0.0097 | 92% |
| V–F | 2.003 | 1 | 0.0031 | 0.0033 | 0.0041 | 0.0051 | 0.0070 | 0.0090 | 87% |
| V–F | 2.010 | 1 | 0.0031 | 0.0034 | 0.0042 | 0.0053 | 0.0072 | 0.0093 | 87% |
| Cr–F | 1.681 | 1 | 0.0016 | 0.0016 | 0.0016 | 0.0017 | 0.0019 | 0.0022 | 97% |
| Cr–F | 1.682 | 1 | 0.0016 | 0.0016 | 0.0016 | 0.0017 | 0.0019 | 0.0022 | 98% |
| Cr–F | 1.683 | 1 | 0.0016 | 0.0016 | 0.0016 | 0.0017 | 0.0019 | 0.0022 | 97% |
| Cr–F | 1.691 | 1 | 0.0016 | 0.0016 | 0.0016 | 0.0017 | 0.0020 | 0.0023 | 98% |
| Cr–F | 1.698 | 1 | 0.0016 | 0.0016 | 0.0016 | 0.0017 | 0.0019 | 0.0022 | 97% |
| Cr–F | 1.699 | 1 | 0.0016 | 0.0016 | 0.0016 | 0.0017 | 0.0019 | 0.0022 | 96% |
| Cr–F | 1.699 | 1 | 0.0016 | 0.0016 | 0.0016 | 0.0017 | 0.0019 | 0.0022 | 96% |
| Cr–F | 1.701 | 1 | 0.0016 | 0.0016 | 0.0016 | 0.0017 | 0.0019 | 0.0022 | 97% |
| Cr–F | 1.970 | 1 | 0.0030 | 0.0031 | 0.0038 | 0.0047 | 0.0063 | 0.0080 | 91% |
| Cr–F | 1.976 | 1 | 0.0030 | 0.0032 | 0.0039 | 0.0048 | 0.0065 | 0.0084 | 92% |
| Cr–F | 2.000 | 1 | 0.0030 | 0.0031 | 0.0038 | 0.0047 | 0.0064 | 0.0081 | 88% |
| Cr–F | 2.004 | 1 | 0.0030 | 0.0032 | 0.0038 | 0.0048 | 0.0065 | 0.0083 | 89% |
| Ge–F | 1.673 | 1 | 0.0014 | 0.0014 | 0.0014 | 0.0015 | 0.0016 | 0.0019 | 99% |
| Ge–F | 1.677 | 1 | 0.0014 | 0.0014 | 0.0014 | 0.0015 | 0.0017 | 0.0019 | 99% |
| Ge–F | 1.678 | 1 | 0.0014 | 0.0014 | 0.0014 | 0.0015 | 0.0017 | 0.0019 | 99% |
| Ge–F | 1.680 | 1 | 0.0014 | 0.0014 | 0.0014 | 0.0015 | 0.0017 | 0.0019 | 98% |
| Ge–F | 1.706 | 1 | 0.0015 | 0.0015 | 0.0016 | 0.0017 | 0.0019 | 0.0023 | 96% |
| Ge–F | 1.711 | 1 | 0.0016 | 0.0016 | 0.0016 | 0.0017 | 0.0020 | 0.0023 | 96% |
| Ge–F | 1.832 | 1 | 0.0022 | 0.0023 | 0.0025 | 0.0029 | 0.0037 | 0.0047 | 92% |
| Ge–F | 1.833 | 1 | 0.0022 | 0.0023 | 0.0025 | 0.0029 | 0.0038 | 0.0047 | 92% |
| Ge–F | 1.854 | 1 | 0.0025 | 0.0025 | 0.0029 | 0.0034 | 0.0045 | 0.0057 | 90% |
| Ge–F | 1.856 | 1 | 0.0025 | 0.0025 | 0.0029 | 0.0035 | 0.0046 | 0.0058 | 91% |

Where a shell is narrow, a measurement sees its thermal σ² and the static variance of its lengths added together. By kind, and split at any gap of over 0.2 Å, these are:

| Pair | Contacts in the primitive cell | Mean length (Å) | Static variance (Å²) | Thermal σ² at 20 K (Å²) | At 300 K | Range of lengths (Å) | Range of σ² at 300 K |
| --- | --- | --- | --- | --- | --- | --- | --- |
| F–F | 1 | 1.410 | 0.0000 | 0.0019 | 0.0019 | 1.410 to 1.410 | 0.0019 to 0.0019 |
| V–F | 24 | 1.795 | 0.0156 | 0.0021 | 0.0028 | 1.688 to 2.010 | 0.0016 to 0.0055 |
| Cr–F from 1.68 Å | 8 | 1.692 | 0.0001 | 0.0016 | 0.0017 | 1.681 to 1.701 | 0.0017 to 0.0017 |
| Cr–F from 1.97 Å | 4 | 1.987 | 0.0002 | 0.0030 | 0.0048 | 1.970 to 2.004 | 0.0047 to 0.0048 |
| Ge–F | 10 | 1.750 | 0.0060 | 0.0018 | 0.0022 | 1.673 to 1.856 | 0.0015 to 0.0035 |

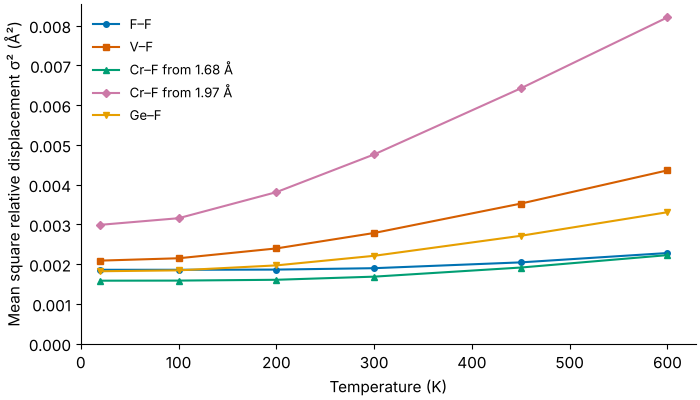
The mean σ² of each kind of near contact in S168. A stiff bond has a small value that rises slowly.

#### Pair distribution

Every pair within 13.5 Å adds a Gaussian of variance σ² at its distance. With ρᵢⱼ(r) the pairs of two elements per Å and per atom, each counted from both of its atoms, ρ the atoms per Å³ and w an element's weight, G(r) = Σ wᵢ·wⱼ·ρᵢⱼ(r)/(⟨w⟩²·r) − 4πr·ρ. Here ρ = 1/14.002. For X-rays w is taken as the atomic number, and for neutrons it is the natural element's scattering length in pymatgen's table. That length is negative for V, whose pairs with the other elements give negative peaks. At 300 K, in 1/Å²:

| r (Å) | X-rays | neutrons |
| --- | --- | --- |
| 1.20 | −1.08 | −1.08 |
| 1.30 | −1.16 | −1.15 |
| 1.40 | −1.10 | −0.94 |
| 1.50 | −1.33 | −1.31 |
| 1.60 | −0.55 | −1.03 |
| 1.70 | 9.42 | 1.92 |
| 1.80 | 0.30 | −0.67 |
| 1.90 | 0.39 | −0.93 |
| 2.00 | 0.15 | −1.46 |
| 2.10 | −1.38 | −1.76 |
| 2.20 | −1.85 | −1.75 |
| 2.30 | −1.46 | −0.84 |
| 2.40 | −0.23 | 1.76 |
| 2.50 | 0.94 | 4.23 |
| 2.60 | 0.57 | 3.55 |
| 2.70 | −0.37 | 1.72 |
| 2.80 | −0.87 | 0.77 |
| 2.90 | −1.17 | 0.19 |
| 3.00 | −1.33 | −0.17 |
| 3.10 | −1.36 | −0.44 |
| 3.20 | −1.20 | −0.59 |
| 3.30 | −0.86 | −0.46 |
| 3.40 | −0.63 | −0.53 |
| 3.50 | −0.30 | −0.88 |
| 3.60 | 0.81 | −0.43 |
| 3.70 | 1.34 | −0.25 |
| 3.80 | 0.34 | −0.89 |
| 3.90 | −0.38 | −1.09 |
| 4.00 | −0.38 | −1.03 |
| 4.10 | −0.01 | −0.77 |
| 4.20 | 0.53 | −0.32 |
| 4.30 | 0.82 | 0.05 |
| 4.40 | 0.73 | 0.38 |
| 4.50 | 0.41 | 0.68 |
| 4.60 | 0.07 | 0.80 |
| 4.70 | −0.08 | 0.74 |
| 4.80 | −0.08 | 0.57 |
| 4.90 | −0.09 | 0.37 |
| 5.00 | −0.15 | 0.22 |
| 5.10 | −0.05 | 0.28 |
| 5.20 | 0.51 | 0.57 |
| 5.30 | 1.28 | 0.86 |
| 5.40 | 1.43 | 0.81 |
| 5.50 | 0.87 | 0.43 |
| 5.60 | 0.31 | 0.03 |
| 5.70 | −0.07 | −0.28 |
| 5.80 | −0.33 | −0.48 |
| 5.90 | −0.44 | −0.51 |
| 6.00 | −0.42 | −0.41 |
| 6.10 | −0.41 | −0.40 |
| 6.20 | −0.48 | −0.54 |
| 6.30 | −0.53 | −0.65 |
| 6.40 | −0.51 | −0.66 |
| 6.50 | −0.40 | −0.60 |
| 6.60 | −0.22 | −0.46 |
| 6.70 | 0.01 | −0.18 |
| 6.80 | 0.21 | 0.22 |
| 6.90 | 0.26 | 0.60 |
| 7.00 | 0.14 | 0.81 |
| 7.10 | −0.02 | 0.81 |
| 7.20 | −0.10 | 0.63 |
| 7.30 | −0.10 | 0.41 |
| 7.40 | −0.05 | 0.24 |
| 7.50 | 0.02 | 0.12 |
| 7.60 | 0.09 | 0.03 |
| 7.70 | 0.12 | −0.03 |
| 7.80 | 0.12 | −0.07 |
| 7.90 | 0.08 | −0.09 |
| 8.00 | 0.00 | −0.09 |

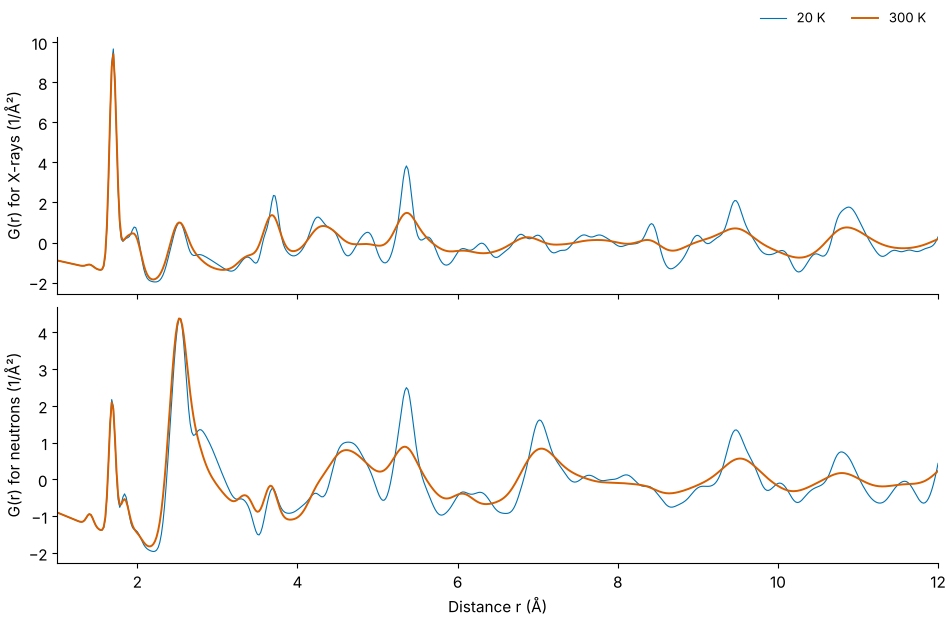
The reduced pair distribution function of S168 at 20 and 300 K, weighted for X-rays and for neutrons. The peaks' widths come from harmonic vibration alone, with no instrument's blur.

#### Kinetic energies and isotopes

An atom's kinetic energy K is half of its share of every mode's energy, and its mean force constant is its mass times its mean square angular frequency. K exceeds the classical 3kT/2 by an amount that, when hot, goes as the force constant over the mass, so among one element's sites the stiffest draws the heavy isotopes most. Modes too soft to count elsewhere are given their classical energy here. For a nominal isotope one unit heavier than the element's mean mass m, whether or not it has one, ln β = (K/kT − 3/2)/(m + 1), to first order in the mass. For the first site below at 300 K that is (50.590/25.852 − 1.5)/(19.00 + 1) = 22.85×10⁻³. Between two phases at equilibrium the difference of their 1000 ln β is the vibrational part of the fractionation, per thousand. In the heaviest elements the nucleus's size matters more.

| Element | Atoms | Nearest neighbour (Å) | K at 20 K (meV) | K at 300 K | K at 600 K | Force constant (N/m) | 1000 ln β at 300 K | At 600 K |
| --- | --- | --- | --- | --- | --- | --- | --- | --- |
| F | 1 | 1.682 | 31.974 | 50.590 | 84.151 | 208 | 22.85 | 6.38 |
| F | 1 | 1.832 | 32.730 | 49.193 | 83.098 | 171 | 20.15 | 5.36 |
| F | 1 | 1.833 | 32.793 | 49.235 | 83.122 | 172 | 20.23 | 5.38 |
| F | 1 | 1.698 | 30.519 | 50.056 | 83.847 | 198 | 21.81 | 6.08 |
| F | 1 | 1.701 | 30.399 | 49.947 | 83.779 | 196 | 21.60 | 6.02 |
| F | 1 | 1.711 | 33.434 | 50.776 | 84.175 | 207 | 23.21 | 6.40 |
| F | 1 | 1.699 | 30.610 | 50.208 | 83.953 | 202 | 22.11 | 6.19 |
| F | 1 | 1.678 | 29.802 | 50.603 | 84.243 | 212 | 22.87 | 6.47 |
| F | 1 | 1.673 | 30.181 | 50.805 | 84.372 | 216 | 23.26 | 6.59 |
| F | 1 | 1.700 | 30.270 | 50.075 | 83.879 | 199 | 21.85 | 6.12 |
| F | 1 | 1.954 | 30.187 | 47.797 | 82.316 | 146 | 17.45 | 4.60 |
| F | 1 | 1.677 | 29.728 | 50.609 | 84.252 | 212 | 22.88 | 6.48 |
| F | 1 | 1.681 | 33.292 | 50.964 | 84.338 | 213 | 23.57 | 6.56 |
| F | 1 | 1.688 | 30.892 | 50.519 | 84.164 | 209 | 22.71 | 6.39 |
| F | 1 | 1.699 | 30.569 | 50.030 | 83.832 | 198 | 21.76 | 6.07 |
| F | 1 | 1.716 | 31.804 | 50.168 | 83.873 | 198 | 22.03 | 6.11 |
| F | 1 | 1.683 | 32.798 | 50.723 | 84.208 | 209 | 23.10 | 6.43 |
| F | 1 | 1.689 | 30.928 | 50.514 | 84.158 | 209 | 22.70 | 6.39 |
| F | 1 | 1.699 | 30.458 | 49.986 | 83.808 | 197 | 21.68 | 6.05 |
| F | 1 | 1.725 | 31.481 | 50.005 | 83.759 | 194 | 21.72 | 6.00 |
| F | 1 | 1.856 | 31.547 | 48.563 | 82.750 | 160 | 18.93 | 5.02 |
| F | 1 | 1.691 | 32.073 | 50.447 | 84.030 | 203 | 22.57 | 6.26 |
| F | 1 | 1.926 | 30.596 | 48.096 | 82.485 | 152 | 18.02 | 4.77 |
| F | 1 | 1.854 | 31.465 | 48.530 | 82.733 | 159 | 18.86 | 5.01 |
| F | 1 | 1.706 | 32.260 | 50.403 | 83.987 | 202 | 22.49 | 6.22 |
| F | 1 | 1.933 | 30.796 | 48.094 | 82.477 | 151 | 18.02 | 4.76 |
| F | 1 | 1.410 | 20.477 | 47.796 | 82.957 | 176 | 17.44 | 5.22 |
| F | 1 | 1.410 | 20.704 | 47.822 | 82.970 | 176 | 17.49 | 5.24 |
| F | 1 | 1.718 | 30.654 | 49.852 | 83.708 | 193 | 21.42 | 5.95 |
| F | 1 | 1.680 | 29.744 | 50.524 | 84.192 | 210 | 22.72 | 6.42 |
| F | 1 | 1.727 | 31.602 | 50.054 | 83.781 | 195 | 21.81 | 6.02 |
| F | 1 | 1.961 | 30.246 | 47.764 | 82.294 | 146 | 17.38 | 4.58 |
| F | 1 | 1.730 | 30.539 | 49.482 | 83.461 | 185 | 20.70 | 5.71 |
| F | 1 | 1.704 | 32.108 | 50.683 | 84.205 | 209 | 23.03 | 6.43 |
| F | 1 | 1.702 | 30.653 | 50.178 | 83.925 | 201 | 22.05 | 6.16 |
| F | 1 | 1.688 | 31.112 | 50.565 | 84.190 | 210 | 22.80 | 6.42 |
| F | 1 | 1.731 | 30.649 | 49.637 | 83.544 | 188 | 21.00 | 5.79 |
| F | 1 | 1.713 | 32.186 | 50.368 | 83.997 | 202 | 22.42 | 6.23 |
| F | 1 | 1.702 | 30.135 | 50.020 | 83.841 | 198 | 21.75 | 6.08 |
| F | 1 | 1.691 | 30.869 | 50.438 | 84.113 | 207 | 22.55 | 6.34 |
| V | 1 | 1.688 | 37.378 | 54.636 | 86.561 | 766 | 11.81 | 3.35 |
| V | 1 | 1.699 | 37.322 | 54.448 | 86.424 | 753 | 11.67 | 3.30 |
| V | 1 | 1.688 | 37.805 | 54.911 | 86.749 | 783 | 12.01 | 3.42 |
| V | 1 | 1.702 | 37.298 | 54.231 | 86.263 | 738 | 11.51 | 3.24 |
| Cr | 1 | 1.681 | 37.693 | 54.684 | 86.582 | 784 | 11.61 | 3.29 |
| Cr | 1 | 1.682 | 37.548 | 54.514 | 86.465 | 773 | 11.49 | 3.25 |
| Ge | 1 | 1.673 | 27.410 | 50.141 | 84.033 | 787 | 5.97 | 1.70 |
| Ge | 1 | 1.706 | 28.790 | 48.182 | 82.684 | 611 | 4.94 | 1.35 |

### Limits

As a test, six supercells were drawn from the harmonic phonons' own distribution of displacements, with zero-point motion. This is the rms force that the harmonic constants miss in them, as a share of the whole, at the first of 100, 300 and 600 K where it passes 40%. The test's supercell is smaller than the phonons', and has harmonic constants of its own. A large share need not shift an element's mean frequency much.

| T (K) | All atoms of S168 | F | V | Cr | Ge |
| --- | --- | --- | --- | --- | --- |
| 300 | 52% | 61% | 33% | 34% | 42% |

The motion is harmonic, so the peaks are symmetric. These values have no error bar of their own. With the force constants interpolated between the supercell's own wave vectors, S168 has imaginary modes down to 0.27i THz, which are left out of any sum that meets them. At q = (0, 1/5, −1/5) in the conventional cell's reciprocal axes, interpolation gives 0.27i THz, and a supercell that holds that wave vector gives 0.22 THz. So that mode is an artefact of the interpolation. The potential has no spins, so magnetic order, its heat capacity and its coupling to the lattice are left out. In S168 52% of the rms force at 300 K isn't harmonic, so its values at that temperature and above are rough. No separate long-range electric term is added to the phonons, so the splitting of longitudinal from transverse optical modes is missing at Γ and rough near it.
